# Simulated properties of Sr2HSN, polymorph S8

The nominal charges in Sr2HSN are Sr +2, H +1, S -2 and N -3. A structure search gave the polymorphs and their orderings their names. “The learned potential” is the interatomic potential of that search. These logs supplement a report on the compound, whose other calculations supply the inputs that aren't derived here.

S8, an ordered state, as relaxed in r²SCAN+rVV10 with no U, in fractional coordinates:
Pm; a 5.990, b 4.021, c 16.068, α 90.0, β 92.9, γ 90.0
Sr 1a 0.035 0.000 0.149
Sr 1b 0.585 0.500 0.515
Sr 1a 0.099 0.000 0.648
Sr 1b 0.523 0.500 0.786
Sr 1b 0.652 0.500 0.288
Sr 1b 0.518 0.500 0.016
Sr 1a 0.093 0.000 0.878
Sr 1a 0.164 0.000 0.376
H 1a 0.733 0.000 0.424
H 1b 0.208 0.500 0.240
H 1b 0.953 0.500 0.740
H 1a 0.663 0.000 0.925
S 1a 0.533 0.000 0.155
S 1a 0.603 0.000 0.653
S 1b 0.013 0.500 0.011
S 1b 0.081 0.500 0.509
N 1a 0.573 0.000 0.397
N 1a 0.502 0.000 0.899
N 1b 0.055 0.500 0.267
N 1b 0.114 0.500 0.766
Sr has 5 or 6 S/N at 2.45–3.02 Å; H has 1 N at 1.03–1.04 Å.
By those neighbours, the Sr polyhedra share corners and edges with one another and form a three-dimensional network; no two H share an anion. All the bonds between cations and anions together form a three-dimensional network.

A calculation below may use another cell or other axes, or relax the structure again.

## Thermal expansion and heat capacity of polymorph S8

The phonons here are calculated in the learned interatomic potential that was used for the structure search.

A harmonic crystal doesn't expand. A real one does because its frequencies change with strain, so that straining it can lower the phonons' free energy at the cost of some elastic energy. Two routes are taken. The first expands to first order about the static structure, which gives every direction. The second finds the least of the free energy over several volumes, which also gives the bulk modulus against temperature, but it keeps the static shape of the cell at each volume. Neither includes the change of frequency that the phonons' own amplitudes bring.

### Polymorph S8

The structure (Pm, 20 atoms) was taken from DFT and relaxed again in the learned potential, since phonons need a structure at rest in the forces that are used. Its volume went from 19.325 to 19.175 Å³ per atom, a change of −0.8%, and the furthest that an atom moved within the cell was 0.015 Å. The conventional cell is then a = 5.972, b = 4.012 and c = 16.028 Å, with α = 90.0°, β = 92.8° and γ = 90.0°.

The force constants come from moving each of the 20 atoms of the primitive cell by ±0.02 Å along three axes, in a supercell of 280 atoms whose shortest repeat is 18.4 Å. On a mesh of 18×12×4 wave vectors, which avoids Γ, the frequencies reach 98.85 THz and average 13.52 THz. The lowest is 0.29 THz, so none is imaginary.

The mesh's modes are spread as follows, per atom of the crystal. Each mode is divided among the elements by their shares of its kinetic energy.

| Frequency (THz) | All | H | N | S | Sr |
| --- | --- | --- | --- | --- | --- |
| 0.00 to 3.30 | 0.5465 | 0.0029 | 0.0175 | 0.0434 | 0.4827 |
| 3.30 to 6.59 | 0.9618 | 0.0029 | 0.0248 | 0.2811 | 0.6530 |
| 6.59 to 9.89 | 0.6882 | 0.0177 | 0.3588 | 0.2645 | 0.0473 |
| 9.89 to 13.18 | 0.2035 | 0.0164 | 0.1634 | 0.0102 | 0.0135 |
| 13.18 to 16.48 | 0.0167 | 0.0159 | 0.0006 | 0.0000 | 0.0001 |
| 16.48 to 19.77 | 0.3833 | 0.3572 | 0.0218 | 0.0009 | 0.0035 |
| 95.57 to 98.86 | 0.2000 | 0.1870 | 0.0130 | 0.0000 | 0.0000 |

#### Heat capacity and entropy

With x = hν/kT, a mode adds k·x²eˣ/(eˣ − 1)² to the heat capacity, k[x/(eˣ − 1) − ln(1 − e⁻ˣ)] to the entropy, and hν/2 + kT ln(1 − e⁻ˣ) to the free energy. These are averaged over the mesh, and given per atom. The mean square frequency is 721.96 THz², which corresponds to a Debye temperature of (h/k)·√(5⟨ν²⟩/3) = 1665 K.

| T (K) | Free energy (meV) | Energy (meV) | Entropy (k) | Cv (k) | Cv (J/(g K)) |
| --- | --- | --- | --- | --- | --- |
| 0 | 83.87 | 83.87 | 0.0000 | 0.0000 | 0.0000 |
| 30 | 83.82 | 84.02 | 0.0760 | 0.2190 | 0.0410 |
| 40 | 83.72 | 84.28 | 0.1642 | 0.4061 | 0.0759 |
| 50 | 83.53 | 84.72 | 0.2757 | 0.5999 | 0.1122 |
| 75 | 82.59 | 86.50 | 0.6052 | 1.0411 | 0.1947 |
| 100 | 80.91 | 89.13 | 0.9544 | 1.3867 | 0.2593 |
| 125 | 78.48 | 92.41 | 1.2931 | 1.6471 | 0.3080 |
| 150 | 75.35 | 96.19 | 1.6118 | 1.8458 | 0.3452 |
| 200 | 67.14 | 104.78 | 2.1839 | 2.1238 | 0.3971 |
| 250 | 56.64 | 114.35 | 2.6785 | 2.3031 | 0.4307 |
| 300 | 44.15 | 124.55 | 3.1098 | 2.4235 | 0.4532 |
| 350 | 29.92 | 135.18 | 3.4900 | 2.5070 | 0.4688 |
| 400 | 14.14 | 146.12 | 3.8289 | 2.5667 | 0.4800 |
| 450 | −3.03 | 157.27 | 4.1338 | 2.6108 | 0.4882 |
| 500 | −21.44 | 168.60 | 4.4107 | 2.6444 | 0.4945 |
| 600 | −61.61 | 191.61 | 4.8974 | 2.6925 | 0.5035 |
| 700 | −105.65 | 214.96 | 5.3152 | 2.7268 | 0.5099 |
| 800 | −153.06 | 238.58 | 5.6811 | 2.7541 | 0.5150 |
| 900 | −203.45 | 262.42 | 6.0069 | 2.7775 | 0.5194 |
| 1000 | −256.50 | 286.44 | 6.3006 | 2.7981 | 0.5232 |

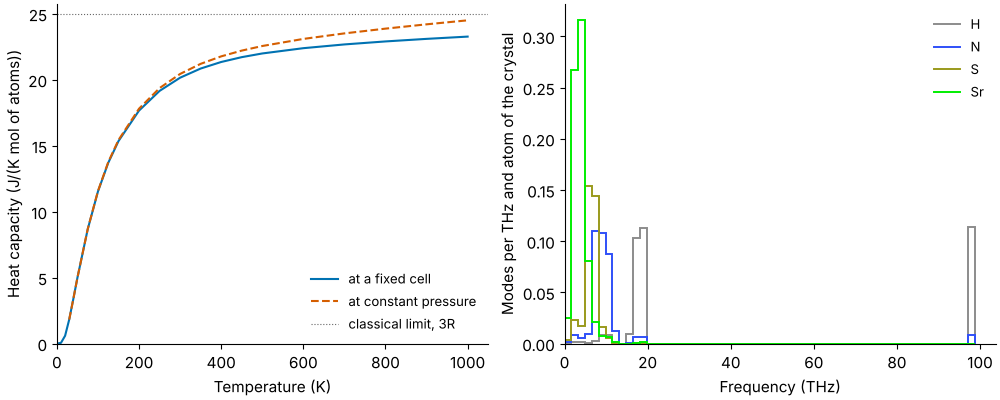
The lattice's heat capacity in S8 (left), and the density of the phonons from which it comes, divided among the elements by their shares of each mode's kinetic energy (right).

#### Stiffness

The cell was strained by ±0.6% in each of the six Voigt directions, with shears as engineering strains, and its atoms were relaxed each time. x, y and z are the Cartesian axes in which the conventional cell's unit vectors are a = (−1.000, 0.000, 0.000), b = (0.000, 1.000, 0.000), c = (0.049, 0.000, −0.999). Stresses are in GPa, and positive in tension.

| Strain | xx | yy | zz | yz | xz | xy | Energy (meV/atom) | Largest shift (Å) |
| --- | --- | --- | --- | --- | --- | --- | --- | --- |
| +xx | 0.511 | 0.148 | 0.135 | 0.000 | −0.004 | 0.000 | 0.187 | 0.018 |
| −xx | −0.552 | −0.154 | −0.136 | 0.000 | 0.005 | 0.000 | 0.196 | 0.018 |
| +yy | 0.149 | 0.689 | 0.234 | 0.000 | −0.006 | 0.000 | 0.249 | 0.008 |
| −yy | −0.151 | −0.712 | −0.248 | 0.000 | 0.007 | 0.000 | 0.254 | 0.008 |
| +zz | 0.133 | 0.234 | 0.651 | 0.000 | −0.046 | 0.000 | 0.235 | 0.011 |
| −zz | −0.137 | −0.247 | −0.665 | 0.000 | 0.050 | 0.000 | 0.238 | 0.012 |
| +yz | −0.002 | −0.006 | −0.006 | 0.313 | 0.000 | −0.003 | 0.112 | 0.004 |
| −yz | −0.002 | −0.006 | −0.006 | −0.313 | 0.000 | 0.003 | 0.112 | 0.004 |
| +xz | −0.006 | −0.007 | −0.046 | 0.000 | 0.160 | 0.000 | 0.057 | 0.009 |
| −xz | 0.002 | 0.006 | 0.049 | 0.000 | −0.159 | 0.000 | 0.057 | 0.008 |
| +xy | 0.000 | 0.001 | −0.002 | −0.003 | 0.000 | 0.118 | 0.042 | 0.021 |
| −xy | 0.000 | 0.001 | −0.002 | 0.003 | 0.000 | −0.118 | 0.042 | 0.021 |

Each column of the stiffness is the difference between two such stresses over 0.012. So C₁₁ = (0.511 − (−0.552))/0.012 = 88.6 GPa. Making the matrix symmetric and giving it the relaxed structure's symmetry changes no entry by more than 0.1 GPa.

| C (GPa) | xx | yy | zz | yz | xz | xy |
| --- | --- | --- | --- | --- | --- | --- |
| xx | 88.6 | 25.1 | 22.5 | 0.0 | −0.7 | 0.0 |
| yy | 25.1 | 116.8 | 40.1 | 0.0 | −1.1 | 0.0 |
| zz | 22.5 | 40.1 | 109.6 | 0.0 | −8.0 | 0.0 |
| yz | 0.0 | 0.0 | 0.0 | 52.1 | 0.0 | −0.6 |
| xz | −0.7 | −1.1 | −8.0 | 0.0 | 26.6 | 0.0 |
| xy | 0.0 | 0.0 | 0.0 | −0.6 | 0.0 | 19.7 |

Its least eigenvalue is 19.7 GPa, so it resists every strain. Its inverse is the compliance S, and one over the sum of S's upper left nine entries is the static bulk modulus under even pressure, 52.5 GPa.

#### Grüneisen parameters

The force constants were calculated again in each of the twelve strained cells. A mode with eigenvector e and angular frequency ω then has γᵢ = −⟨e|∂D/∂εᵢ|e⟩/(2ω²) = −∂ln ω/∂εᵢ, where D is the dynamical matrix, and its volume parameter is the mean of γ along x, y and z. The optical modes at Γ are these. Each tensor is given the relaxed structure's symmetry, since a supercell can have less. Modes within 0.005 THz share their mean. No separate long-range electric term is added to the phonons, so the splitting of longitudinal from transverse optical modes is missing at Γ and rough near it.

| Mode | THz | Mostly | γ xx | γ yy | γ zz | γ volume |
| --- | --- | --- | --- | --- | --- | --- |
| 4 | 1.49 | Sr 77% | 2.58 | 0.26 | −2.41 | 0.14 |
| 5 | 1.71 | Sr 87% | 0.85 | 0.23 | −1.34 | −0.09 |
| 6 | 1.97 | Sr 86% | 0.83 | 3.97 | 3.37 | 2.72 |
| 7 | 2.19 | Sr 89% | 0.25 | 2.55 | 3.18 | 1.99 |
| 8 | 2.49 | Sr 84% | 1.51 | 0.28 | −1.81 | 0.00 |
| 9 | 2.58 | Sr 87% | −1.14 | −0.22 | 2.22 | 0.29 |
| 10 | 2.72 | Sr 91% | −0.99 | 1.48 | 2.81 | 1.10 |
| 11 | 2.96 | Sr 84% | 0.90 | 0.58 | −0.10 | 0.46 |
| 12 | 3.05 | Sr 99% | −0.22 | 3.10 | 3.39 | 2.09 |
| 13 | 3.15 | Sr 87% | −0.02 | 1.38 | 2.02 | 1.13 |
| 14 | 3.33 | Sr 88% | 0.13 | 0.77 | 0.24 | 0.38 |
| 15 | 3.35 | Sr 83% | 0.50 | 1.10 | 1.31 | 0.97 |
| 16 | 3.39 | Sr 95% | 1.18 | 1.30 | 2.32 | 1.60 |
| 17 | 3.53 | Sr 93% | 0.43 | 0.83 | 2.12 | 1.13 |
| 18 | 3.86 | Sr 92% | 0.61 | 0.75 | 0.25 | 0.54 |
| 19 | 4.08 | Sr 94% | −0.03 | 1.50 | 0.64 | 0.70 |
| 20 | 4.29 | Sr 94% | 0.06 | 0.84 | 0.68 | 0.53 |
| 21 | 4.39 | Sr 96% | 0.08 | 1.11 | 0.80 | 0.66 |
| 22 | 4.81 | Sr 97% | 0.08 | 1.50 | 1.33 | 0.97 |
| 23 | 5.02 | Sr 95% | −0.12 | 1.57 | 1.95 | 1.13 |
| 24 | 5.14 | Sr 92% | −0.10 | 1.63 | 2.03 | 1.19 |
| 25 | 5.70 | S 83% | −0.51 | 2.05 | 3.32 | 1.62 |
| 26 | 5.72 | S 82% | −0.47 | 1.98 | 3.20 | 1.57 |
| 27 | 5.91 | S 87% | −0.13 | 1.79 | 3.08 | 1.58 |
| 28 | 5.94 | S 85% | −0.12 | 1.73 | 3.04 | 1.55 |
| 29 | 5.95 | S 67% | 2.53 | 1.81 | 1.40 | 1.91 |
| 30 | 6.04 | S 69% | 4.79 | 0.69 | 0.15 | 1.87 |
| 31 | 6.33 | S 74% | 3.97 | 0.83 | 0.40 | 1.73 |
| 32 | 6.36 | S 73% | 4.05 | 0.99 | 0.63 | 1.89 |
| 33 | 6.74 | S 77% | 4.34 | 0.58 | 0.30 | 1.74 |
| 34 | 6.88 | S 77% | 2.76 | 1.47 | 1.11 | 1.78 |
| 35 | 7.32 | S 85% | 0.80 | 1.88 | 1.82 | 1.50 |
| 36 | 7.40 | N 92% | 1.31 | 3.51 | 3.48 | 2.76 |
| 37 | 7.49 | N 90% | 1.32 | 3.51 | 3.55 | 2.79 |
| 38 | 7.51 | N 95% | 0.75 | 3.47 | 3.39 | 2.54 |
| 39 | 7.55 | N 90% | 0.98 | 3.43 | 3.48 | 2.63 |
| 40 | 8.01 | N 46% | −0.19 | 2.08 | 1.45 | 1.11 |
| 41 | 8.79 | N 69% | −0.83 | 1.47 | 1.02 | 0.55 |
| 42 | 8.96 | N 78% | −3.14 | −0.28 | 0.05 | −1.13 |
| 43 | 9.26 | N 68% | −0.05 | 1.33 | 1.13 | 0.81 |
| 44 | 9.61 | N 71% | 0.53 | 1.97 | 1.50 | 1.33 |
| 45 | 9.72 | N 64% | 0.25 | 1.74 | 1.52 | 1.17 |
| 46 | 10.67 | N 84% | −0.51 | 0.59 | 0.41 | 0.16 |
| 47 | 10.70 | N 90% | −1.07 | 0.84 | 0.23 | 0.00 |
| 48 | 11.41 | N 80% | 0.78 | 1.90 | 1.30 | 1.33 |
| 49 | 16.12 | H 97% | 0.29 | −0.59 | 2.62 | 0.77 |
| 50 | 16.76 | H 97% | 0.50 | −0.62 | 2.39 | 0.76 |
| 51 | 16.88 | H 96% | −0.32 | −0.19 | 3.11 | 0.86 |
| 52 | 17.48 | H 96% | −0.37 | −0.23 | 2.92 | 0.77 |
| 53 | 18.94 | H 90% | 2.74 | 1.20 | 0.43 | 1.46 |
| 54 | 18.95 | H 89% | 2.24 | 1.00 | 0.69 | 1.31 |
| 55 | 19.30 | H 93% | 2.03 | 1.07 | 0.59 | 1.23 |
| 56 | 19.51 | H 91% | 2.38 | 1.13 | 0.35 | 1.29 |
| 57 | 98.20 | H 93% | 0.24 | −0.03 | −0.04 | 0.06 |
| 58 | 98.22 | H 93% | 0.24 | −0.03 | −0.05 | 0.06 |
| 59 | 98.75 | H 93% | 0.19 | −0.02 | −0.06 | 0.04 |
| 60 | 98.78 | H 93% | 0.19 | −0.01 | −0.05 | 0.04 |

Over the whole mesh, with the branches numbered by frequency at each wave vector:

| Branch | Range (THz) | Mean γ | Its standard deviation | Heat capacity at 300 K (k) | Mostly |
| --- | --- | --- | --- | --- | --- |
| 1 | 0.29 to 2.60 | 0.65 | 0.66 | 0.993 | Sr 84% |
| 2 | 0.35 to 2.65 | 0.51 | 0.62 | 0.991 | Sr 84% |
| 3 | 0.58 to 2.74 | 0.71 | 0.50 | 0.990 | Sr 86% |
| 4 | 1.27 to 2.87 | 0.78 | 0.44 | 0.989 | Sr 87% |
| 5 | 1.39 to 2.99 | 0.97 | 0.43 | 0.987 | Sr 88% |
| 6 | 1.84 to 3.01 | 0.93 | 0.39 | 0.986 | Sr 88% |
| 7 | 2.18 to 3.10 | 0.99 | 0.34 | 0.984 | Sr 89% |
| 8 | 2.44 to 3.18 | 0.98 | 0.35 | 0.983 | Sr 90% |
| 9 | 2.55 to 3.47 | 1.08 | 0.30 | 0.981 | Sr 91% |
| 10 | 2.64 to 3.52 | 1.08 | 0.35 | 0.979 | Sr 92% |
| 11 | 2.69 to 3.61 | 1.18 | 0.28 | 0.978 | Sr 93% |
| 12 | 2.86 to 3.65 | 1.27 | 0.26 | 0.977 | Sr 94% |
| 13 | 2.94 to 3.78 | 1.19 | 0.25 | 0.975 | Sr 94% |
| 14 | 3.23 to 3.84 | 1.12 | 0.28 | 0.974 | Sr 94% |
| 15 | 3.34 to 3.98 | 1.13 | 0.22 | 0.972 | Sr 94% |
| 16 | 3.48 to 4.14 | 1.14 | 0.17 | 0.970 | Sr 94% |
| 17 | 3.52 to 4.43 | 1.19 | 0.23 | 0.967 | Sr 93% |
| 18 | 3.68 to 4.49 | 1.20 | 0.24 | 0.964 | Sr 92% |
| 19 | 3.94 to 4.71 | 1.20 | 0.20 | 0.961 | Sr 92% |
| 20 | 4.17 to 4.77 | 1.12 | 0.28 | 0.959 | Sr 92% |
| 21 | 4.30 to 5.23 | 1.17 | 0.25 | 0.954 | Sr 90% |
| 22 | 4.57 to 5.27 | 1.16 | 0.14 | 0.951 | Sr 91% |
| 23 | 4.71 to 5.48 | 1.15 | 0.14 | 0.948 | Sr 90% |
| 24 | 4.81 to 5.65 | 1.16 | 0.08 | 0.945 | Sr 93% |
| 25 | 5.69 to 6.00 | 1.79 | 0.11 | 0.930 | S 80% |
| 26 | 5.75 to 6.09 | 1.75 | 0.10 | 0.928 | S 81% |
| 27 | 5.89 to 6.21 | 1.72 | 0.08 | 0.926 | S 82% |
| 28 | 5.92 to 6.27 | 1.69 | 0.09 | 0.925 | S 82% |
| 29 | 5.96 to 6.72 | 1.67 | 0.07 | 0.917 | S 81% |
| 30 | 6.07 to 6.73 | 1.66 | 0.09 | 0.915 | S 82% |
| 31 | 6.16 to 6.77 | 1.64 | 0.08 | 0.914 | S 81% |
| 32 | 6.38 to 6.81 | 1.64 | 0.08 | 0.911 | S 80% |
| 33 | 6.61 to 7.06 | 1.61 | 0.15 | 0.906 | S 78% |
| 34 | 6.84 to 7.15 | 1.60 | 0.15 | 0.903 | S 75% |
| 35 | 6.92 to 7.31 | 1.59 | 0.18 | 0.900 | S 74% |
| 36 | 7.07 to 7.46 | 1.70 | 0.39 | 0.897 | S 66% |
| 37 | 7.44 to 8.22 | 1.56 | 0.67 | 0.879 | N 89% |
| 38 | 7.51 to 8.29 | 1.73 | 0.52 | 0.877 | N 87% |
| 39 | 7.57 to 8.42 | 1.62 | 0.42 | 0.873 | N 85% |
| 40 | 7.66 to 8.68 | 1.35 | 0.38 | 0.868 | N 80% |
| 41 | 8.42 to 9.10 | 1.07 | 0.38 | 0.850 | N 76% |
| 42 | 8.80 to 9.32 | 1.19 | 0.38 | 0.842 | N 76% |
| 43 | 9.06 to 10.02 | 1.13 | 0.32 | 0.835 | N 76% |
| 44 | 9.11 to 10.44 | 1.04 | 0.28 | 0.825 | N 75% |
| 45 | 9.71 to 11.44 | 0.39 | 0.35 | 0.794 | N 82% |
| 46 | 9.82 to 12.11 | 0.47 | 0.27 | 0.785 | N 82% |
| 47 | 10.01 to 12.20 | 0.56 | 0.34 | 0.779 | N 80% |
| 48 | 10.25 to 12.66 | 0.43 | 0.47 | 0.771 | N 79% |
| 49 | 16.13 to 17.33 | 0.75 | 0.02 | 0.567 | H 93% |
| 50 | 16.59 to 17.37 | 0.77 | 0.03 | 0.556 | H 94% |
| 51 | 16.89 to 18.01 | 0.82 | 0.02 | 0.541 | H 93% |
| 52 | 17.18 to 18.02 | 0.81 | 0.04 | 0.533 | H 93% |
| 53 | 18.52 to 19.04 | 1.36 | 0.05 | 0.496 | H 93% |
| 54 | 18.53 to 19.07 | 1.34 | 0.07 | 0.494 | H 93% |
| 55 | 18.55 to 19.28 | 1.27 | 0.03 | 0.490 | H 94% |
| 56 | 18.58 to 19.50 | 1.36 | 0.04 | 0.486 | H 93% |
| 57 | 98.19 to 98.26 | 0.06 | 0.00 | 0.000 | H 93% |
| 58 | 98.21 to 98.27 | 0.05 | 0.00 | 0.000 | H 93% |
| 59 | 98.75 to 98.80 | 0.04 | 0.00 | 0.000 | H 93% |
| 60 | 98.76 to 98.85 | 0.04 | 0.00 | 0.000 | H 93% |

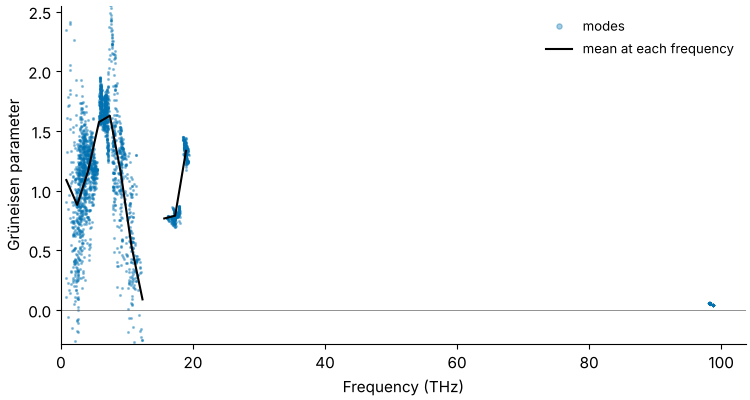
The volume Grüneisen parameters of 2,500 modes of S8 picked at random from the mesh, of which 16 lie outside the plot. A positive one softens as the crystal swells. Modes with a negative one hold 1.6% of the heat capacity at 300 K.

#### Expansion to first order

Warming at a fixed cell builds up a thermal pressure, positive in compression, whose slope with temperature is Σ c·γᵢ/V over the modes, where c is a mode's heat capacity. Letting the cell yield turns that into α = S·Σ c·γ/V. At 300 K, Cv = 2.4235 k per atom and V = 19.175 Å³ per atom, so Cv/V = 1.7450 MPa/K.

| Direction | γ, weighted by heat capacity | Thermal pressure's slope (MPa/K) | α (10⁻⁶/K) |
| --- | --- | --- | --- |
| xx | 0.848 | 1.479 | 9.08 |
| yy | 1.371 | 2.393 | 13.33 |
| zz | 1.353 | 2.361 | 15.37 |
| yz | 0.000 | 0.000 | 0.00 |
| xz | 0.040 | 0.070 | 8.01 |
| xy | 0.000 | 0.000 | 0.00 |

The first three add up to a volume coefficient of 37.8×10⁻⁶/K, and the shears are engineering strains. The tensor's principal values are 7.1, 13.3, 17.3×10⁻⁶/K. Zero-point motion alone swells the static cell by 0.84% in volume. The heat capacity at constant pressure adds T·V·α·C·α, which is 0.0342 k per atom at 300 K.

| T (K) | γ = αBV/Cv | α along a (10⁻⁶/K) | along b | along c | α volume | Volume over the static one (%) | Cp (J/(K mol of atoms)) |
| --- | --- | --- | --- | --- | --- | --- | --- |
| 30 | 0.921 | 1.07 | 1.14 | 0.54 | 2.77 | 0.840 | 1.821 |
| 40 | 0.962 | 1.78 | 2.19 | 1.37 | 5.36 | 0.844 | 3.377 |
| 50 | 1.007 | 2.57 | 3.32 | 2.36 | 8.28 | 0.851 | 4.990 |
| 75 | 1.086 | 4.42 | 6.05 | 4.99 | 15.51 | 0.881 | 8.668 |
| 100 | 1.119 | 5.68 | 8.27 | 7.26 | 21.29 | 0.927 | 11.559 |
| 125 | 1.132 | 6.50 | 9.88 | 9.06 | 25.56 | 0.986 | 13.749 |
| 150 | 1.136 | 7.09 | 10.99 | 10.50 | 28.74 | 1.054 | 15.429 |
| 200 | 1.137 | 7.95 | 12.30 | 12.60 | 33.11 | 1.209 | 17.804 |
| 250 | 1.137 | 8.60 | 12.96 | 14.01 | 35.91 | 1.383 | 19.363 |
| 300 | 1.137 | 9.08 | 13.33 | 14.97 | 37.78 | 1.567 | 20.435 |
| 350 | 1.137 | 9.44 | 13.55 | 15.64 | 39.08 | 1.759 | 21.200 |
| 400 | 1.137 | 9.71 | 13.69 | 16.12 | 40.02 | 1.957 | 21.767 |
| 450 | 1.137 | 9.92 | 13.79 | 16.47 | 40.70 | 2.159 | 22.203 |
| 500 | 1.137 | 10.08 | 13.86 | 16.73 | 41.22 | 2.364 | 22.552 |
| 600 | 1.136 | 10.31 | 13.95 | 17.09 | 41.92 | 2.780 | 23.089 |
| 700 | 1.133 | 10.47 | 14.00 | 17.32 | 42.38 | 3.202 | 23.508 |
| 800 | 1.130 | 10.58 | 14.03 | 17.47 | 42.68 | 3.627 | 23.869 |
| 900 | 1.126 | 10.67 | 14.05 | 17.57 | 42.90 | 4.055 | 24.195 |
| 1000 | 1.122 | 10.74 | 14.06 | 17.64 | 43.06 | 4.485 | 24.498 |

Under 30 K the mesh is too coarse for the few modes that count.

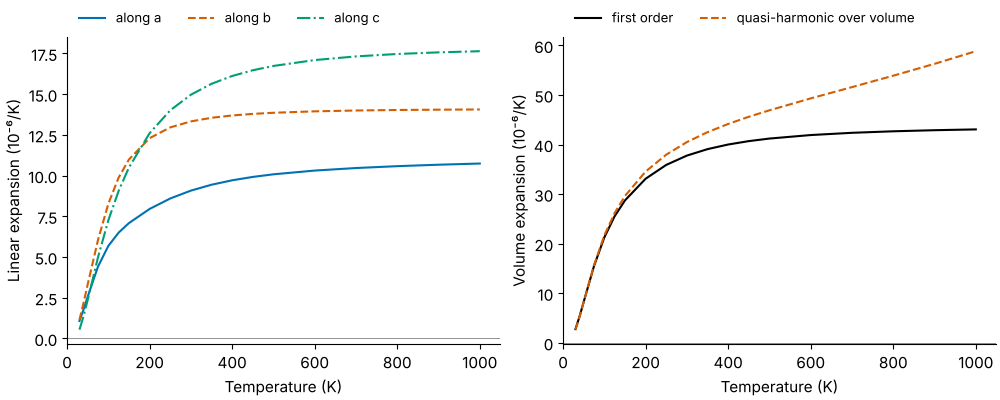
The coefficients of thermal expansion of S8, along the conventional cell's axes to first order (left) and of its volume (right). The quasi-harmonic curve ends where its least free energy leaves the volumes in the fit, or at 1,000 K.

#### The quasi-harmonic approximation over volume

At each of these volumes the cell's shape and the atoms were relaxed in the static potential, and the phonons were calculated again. Energies are in meV per atom, the static one being measured from the static minimum.

| Change (%) | Volume (Å³/atom) | Static energy | Static pressure (GPa) | Lowest mode (THz) | Mean (THz) | Phonons' free energy at 0 K | 300 K | 600 K | 900 K | In the fit |
| --- | --- | --- | --- | --- | --- | --- | --- | --- | --- | --- |
| −3.5 | 18.504 | 4.12 | 2.037 | 0.30 | 13.830 | 85.79 | 47.62 | −55.52 | −194.58 | no |
| −2.0 | 18.792 | 1.31 | 1.113 | 0.29 | 13.694 | 84.95 | 46.14 | −58.11 | −198.35 | no |
| −1.0 | 18.983 | 0.32 | 0.541 | 0.29 | 13.605 | 84.40 | 45.12 | −59.90 | −200.96 | yes |
| 0.0 | 19.175 | 0.00 | 0.000 | 0.29 | 13.519 | 83.87 | 44.15 | −61.61 | −203.45 | yes |
| 1.0 | 19.367 | 0.31 | −0.512 | 0.28 | 13.435 | 83.34 | 43.15 | −63.40 | −206.06 | yes |
| 2.0 | 19.559 | 1.21 | −0.990 | 0.27 | 13.350 | 82.82 | 42.10 | −65.28 | −208.82 | yes |
| 3.5 | 19.846 | 3.59 | −1.659 | 0.28 | 13.245 | 82.16 | 40.93 | −67.34 | −211.82 | yes |
| 5.0 | 20.134 | 7.14 | −2.284 | 0.26 | 13.123 | 81.41 | 39.32 | −70.28 | −216.13 | yes |
| 7.0 | 20.517 | 13.51 | −3.021 | 0.24 | 12.982 | 80.53 | 37.40 | −73.79 | −221.29 | yes |
| 9.5 | 20.997 | 23.78 | −3.826 | 0.22 | 12.825 | 79.56 | 35.18 | −77.88 | −227.32 | no |

Modes that are imaginary or under 0.1 THz are left out of the sums, and take their entropy with them. So the fit uses the longest run of volumes round the static one in which a real lowest mode keeps a third of its frequency, the share that is left out changes by under 0.05%, the cell relaxed, and the results lie on smooth curves.

The static energy is fitted by a third-order Birch–Murnaghan curve, which gives the calculated pressures within 0.01 GPa, and the phonons' free energy by a parabola, which misses it at 300 K by at most 0.149 meV per atom. Their sum F is least at the equilibrium volume. There B = V·∂²F/∂V², α = (∂s/∂V)/B with s the entropy, and Cp = Cv + T·V·B·α².

| T (K) | Volume (Å³/atom) | B (GPa) | α volume (10⁻⁶/K) | The same to first order | Cp (J/(K mol of atoms)) |
| --- | --- | --- | --- | --- | --- |
| 0 | 19.3350 | 51.4 | 0.0 | 0.0 | 0.000 |
| 50 | 19.3373 | 51.3 | 8.2 | 8.3 | 5.067 |
| 75 | 19.3431 | 51.1 | 15.7 | 15.5 | 8.773 |
| 100 | 19.3523 | 50.9 | 21.7 | 21.3 | 11.668 |
| 125 | 19.3638 | 50.6 | 26.2 | 25.6 | 13.853 |
| 150 | 19.3776 | 50.4 | 29.6 | 28.7 | 15.529 |
| 200 | 19.4087 | 49.8 | 34.6 | 33.1 | 17.895 |
| 250 | 19.4439 | 49.2 | 38.0 | 35.9 | 19.449 |
| 300 | 19.4823 | 48.5 | 40.5 | 37.8 | 20.517 |
| 350 | 19.5229 | 47.9 | 42.5 | 39.1 | 21.280 |
| 400 | 19.5651 | 47.2 | 44.2 | 40.0 | 21.849 |
| 450 | 19.6092 | 46.6 | 45.6 | 40.7 | 22.291 |
| 500 | 19.6545 | 45.9 | 46.9 | 41.2 | 22.648 |
| 600 | 19.7496 | 44.6 | 49.3 | 41.9 | 23.217 |
| 700 | 19.8493 | 43.3 | 51.6 | 42.4 | 23.685 |
| 800 | 19.9544 | 41.9 | 53.9 | 42.7 | 24.114 |
| 900 | 20.0644 | 40.5 | 56.3 | 42.9 | 24.531 |
| 1000 | 20.1803 | 39.1 | 58.8 | 43.1 | 24.949 |

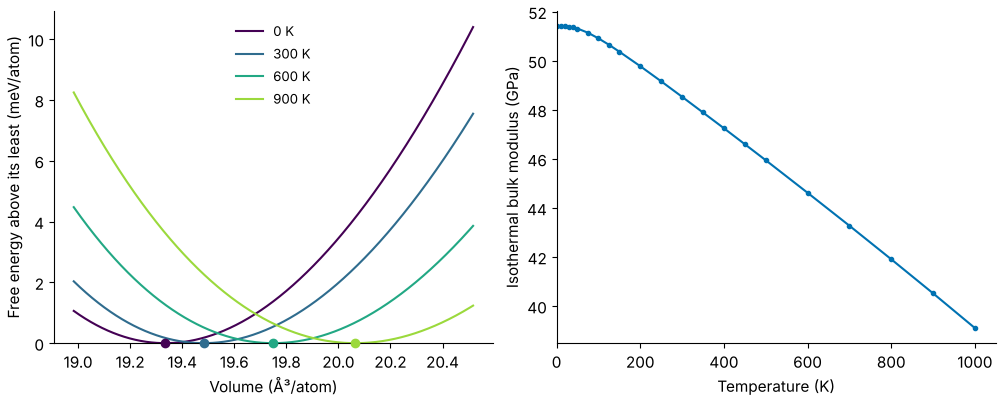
The fitted quasi-harmonic free energy of S8 against volume, each curve measured from its own lowest value, with a dot on each minimum that lies inside the range (left). The bulk modulus is the curvature at the minimum (right).

#### Error bars

The first-order calculation was repeated with a supercell of 160 atoms, a mesh of 12×8×4 and strains of ±1.0%. Its lowest mode is 0.36 THz. At 300 K the two runs give the following.

| Run | α along a (10⁻⁶/K) | along b | along c | α volume | γ = αBV/Cv | Static B (GPa) | Cp (J/(K mol of atoms)) | Entropy (J/(K mol of atoms)) |
| --- | --- | --- | --- | --- | --- | --- | --- | --- |
| Main | 9.08 | 13.33 | 14.97 | 37.78 | 1.14 | 52.51 | 20.43 | 25.86 |
| Repeated | 9.30 | 13.49 | 14.89 | 38.10 | 1.15 | 52.49 | 20.44 | 25.88 |

The fit over volume was repeated without an outer volume.

| Fit | B (GPa) | α volume (10⁻⁶/K) |
| --- | --- | --- |
| All volumes | 48.53 | 40.51 |
| Without the smallest | 48.08 | 40.14 |
| Without the largest | 49.21 | 39.95 |

| Value | Source | Arithmetic | Change |
| --- | --- | --- | --- |
| Volume expansion, first order (10⁻⁶/K) | supercell, mesh and strain | 38.10 − 37.78 | 0.32 |
| Volume expansion, first order (10⁻⁶/K) | the two theories | 40.51 − 37.78 | 2.73 |
| Volume expansion, quasi-harmonic over volume (10⁻⁶/K) | the two theories | 37.78 − 40.51 | −2.73 |
| Volume expansion, quasi-harmonic over volume (10⁻⁶/K) | the fit's range | 39.95 − 40.51 | −0.56 |
| Grüneisen parameter, αBV/Cv | supercell, mesh and strain | 1.15 − 1.14 | 0.01 |
| Grüneisen parameter, αBV/Cv | the two theories | 2.73 × 0.0301, which is BV/Cv in 10⁶ K | 0.08 |
| Cp (J/(K mol of atoms)) | supercell, mesh and strain | 20.44 − 20.43 | 0.01 |
| Cp (J/(K mol of atoms)) | the expansion's bar | 2 × 2.75/37.78 × 0.28, which is Cp − Cv | 0.04 |
| Vibrational entropy (J/(K mol of atoms)) | supercell, mesh and strain | 25.88 − 25.86 | 0.02 |
| Static bulk modulus (GPa) | supercell, mesh and strain | 52.49 − 52.51 | −0.02 |
| Bulk modulus, quasi-harmonic over volume (GPa) | the fit's range | 49.21 − 48.53 | 0.68 |

A value's bar is the root of the sum of the squares of its changes, and at least one in the last place that is printed.

### The polymorph's values

| At 300 K | Value | Error bar | The bar covers |
| --- | --- | --- | --- |
| Volume expansion, first order (10⁻⁶/K) | 37.8 | ±2.7 | supercell, mesh and strain; the two theories |
| Volume expansion, quasi-harmonic over volume (10⁻⁶/K) | 40.5 | ±2.8 | the two theories; the fit's range |
| Grüneisen parameter, αBV/Cv | 1.14 | ±0.08 | supercell, mesh and strain; the two theories |
| Cp (J/(K mol of atoms)) | 20.43 | ±0.04 | supercell, mesh and strain; the expansion's bar |
| Vibrational entropy (J/(K mol of atoms)) | 25.86 | ±0.02 | supercell, mesh and strain |
| Static bulk modulus (GPa) | 52.5 | ±0.1 | supercell, mesh and strain |
| Bulk modulus, quasi-harmonic over volume (GPa) | 48.5 | ±0.7 | the fit's range |
| Cp (J/(g K)) | 0.460 | ±0.001 | supercell, mesh and strain; the expansion's bar |
| Debye temperature of the hot limit, from the mean square frequency (K) | 1665 | not calculated | nothing |

The linear expansion of S8 at 300 K, to first order and in 10⁻⁶/K, is:

| Run | Along a | Along b | Along c | Least principal value | Middle | Greatest |
| --- | --- | --- | --- | --- | --- | --- |
| Main | 9.1 | 13.3 | 15.0 | 7.1 | 13.3 | 17.3 |
| Repeated with other settings | 9.3 | 13.5 | 14.9 | 7.3 | 13.5 | 17.3 |

As a test, six supercells were drawn from the harmonic phonons' own distribution of displacements, with zero-point motion. This is the rms force that the harmonic constants miss in them, as a share of the whole, at the first of 100, 300 and 600 K where it passes 40%. A large share need not shift an element's mean frequency much.

| T (K) | All atoms of S8 | H | N | S | Sr |
| --- | --- | --- | --- | --- | --- |
| 100 | 55% | 56% | 56% | 13% | 25% |

No bar covers anharmonicity beyond the quasi-harmonic level or the functional's error. In S8 55% of the rms force at 100 K isn't harmonic, so its values at that temperature and above are rough. No separate long-range electric term is added to the phonons, so the splitting of longitudinal from transverse optical modes is missing at Γ and rough near it. Values above room temperature assume that the phase survives.

## Powder patterns and thermal motion of polymorph S8

DFT here is VASP in r²SCAN+rVV10.

The phonons here are calculated in the learned interatomic potential that was used for the structure search.

A powder pattern is how a laboratory would recognise the phase. The lines' places follow from the cell by Bragg's law, λ = 2d sin θ, and their strengths from the structure factor F = Σ f·exp(−2π² g·U·g)·exp(2πi g·r), summed over the atoms. Here g is the reciprocal vector of length 1/d, r an atom's place, U its tensor of mean square displacements, and f its scattering strength. For X-rays f starts at the atomic number and falls with sin θ/λ, and for neutrons it's a fixed length, which doesn't grow with the atomic number. Both come from standard tables for neutral, natural atoms. The wavelength is set to λ = 1.5406 Å (copper Kα₁) throughout.

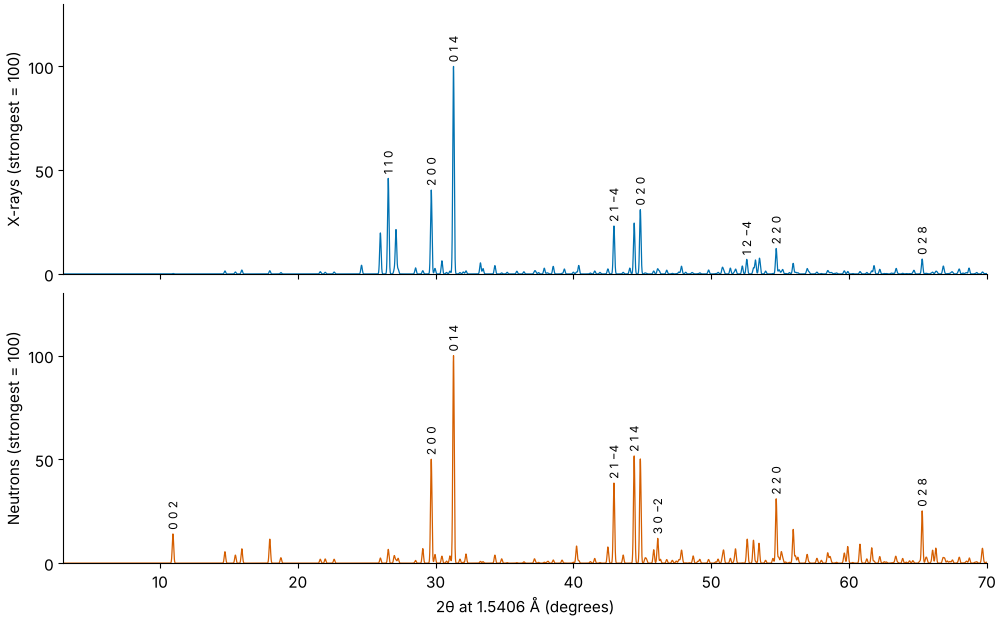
The calculated powder pattern of S8, for X-rays (top) and neutrons (bottom). Lines are given a full width of 0.12°, and some strong peaks are labelled, in the conventional cell of S8, by the reflection that adds the most at their top.

### Polymorph S8

DFT's static cell, in Pm, has a = 5.990, b = 4.021 and c = 16.068 Å, with α = 90.0°, β = 92.9° and γ = 90.0°. The thermal strain comes from the learned potential's phonons in twelve strained cells. To first order it is the elastic compliance times Σ E·γ/V, where E is a mode's energy with its zero-point part, γ its Grüneisen tensor and V the volume. At 300 K that gives 0.49%, 0.43% and 0.62% along a, b and c. The cell then has a = 6.020, b = 4.038 and c = 16.168 Å, with α = 90.0°, β = 92.6° and γ = 90.0°, which is 1.6% larger in volume. The fractional coordinates are left as DFT's.

#### Thermal motion

An atom of mass m has U = Σ E·e·e*/(m·ω²), averaged over the mesh's wave vectors and summed over the branches, where E is a mode's energy with its zero-point part and e the atom's part of its eigenvector. These come from the learned potential's harmonic phonons, on a mesh of 18×12×4. A finite mesh misses a little of the longest waves' motion. At 300 K the distinct sites have the following, in Å², with B = 8π²U for the mean.

| Element and Wyckoff letter | x | y | z | Least U | Middle | Greatest | Mean U | B |
| --- | --- | --- | --- | --- | --- | --- | --- | --- |
| H a | 0.7334 | 0.0000 | 0.4242 | 0.0144 | 0.0410 | 0.0449 | 0.0334 | 2.64 |
| H b | 0.2084 | 0.5000 | 0.2402 | 0.0142 | 0.0411 | 0.0448 | 0.0334 | 2.64 |
| H b | 0.9529 | 0.5000 | 0.7396 | 0.0154 | 0.0432 | 0.0481 | 0.0356 | 2.81 |
| H a | 0.6633 | 0.0000 | 0.9248 | 0.0153 | 0.0434 | 0.0480 | 0.0356 | 2.81 |
| N a | 0.5726 | 0.0000 | 0.3973 | 0.0097 | 0.0098 | 0.0114 | 0.0103 | 0.81 |
| N a | 0.5019 | 0.0000 | 0.8987 | 0.0097 | 0.0099 | 0.0133 | 0.0110 | 0.87 |
| N b | 0.0549 | 0.5000 | 0.2670 | 0.0097 | 0.0097 | 0.0115 | 0.0103 | 0.81 |
| N b | 0.1143 | 0.5000 | 0.7656 | 0.0097 | 0.0099 | 0.0133 | 0.0110 | 0.87 |
| S a | 0.5328 | 0.0000 | 0.1550 | 0.0079 | 0.0086 | 0.0097 | 0.0087 | 0.69 |
| S a | 0.6030 | 0.0000 | 0.6534 | 0.0076 | 0.0086 | 0.0102 | 0.0088 | 0.70 |
| S b | 0.0130 | 0.5000 | 0.0109 | 0.0077 | 0.0085 | 0.0101 | 0.0088 | 0.69 |
| S b | 0.0811 | 0.5000 | 0.5093 | 0.0079 | 0.0087 | 0.0098 | 0.0088 | 0.69 |
| Sr a | 0.0352 | 0.0000 | 0.1492 | 0.0074 | 0.0089 | 0.0090 | 0.0084 | 0.66 |
| Sr b | 0.5847 | 0.5000 | 0.5151 | 0.0077 | 0.0087 | 0.0090 | 0.0085 | 0.67 |
| Sr a | 0.0986 | 0.0000 | 0.6479 | 0.0078 | 0.0091 | 0.0092 | 0.0087 | 0.69 |
| Sr b | 0.5228 | 0.5000 | 0.7861 | 0.0075 | 0.0076 | 0.0119 | 0.0090 | 0.71 |
| Sr b | 0.6522 | 0.5000 | 0.2878 | 0.0073 | 0.0074 | 0.0103 | 0.0083 | 0.65 |
| Sr b | 0.5177 | 0.5000 | 0.0164 | 0.0077 | 0.0090 | 0.0093 | 0.0087 | 0.68 |
| Sr a | 0.0934 | 0.0000 | 0.8783 | 0.0074 | 0.0076 | 0.0119 | 0.0090 | 0.71 |
| Sr a | 0.1642 | 0.0000 | 0.3765 | 0.0074 | 0.0074 | 0.0102 | 0.0083 | 0.66 |

| T (K) | Mean U of H | Mean U of N | Mean U of S | Mean U of Sr |
| --- | --- | --- | --- | --- |
| 0 | 0.0235 | 0.0044 | 0.0028 | 0.0018 |
| 100 | 0.0252 | 0.0055 | 0.0039 | 0.0033 |
| 200 | 0.0290 | 0.0078 | 0.0062 | 0.0059 |
| 300 | 0.0345 | 0.0106 | 0.0088 | 0.0086 |
| 400 | 0.0410 | 0.0137 | 0.0115 | 0.0114 |
| 600 | 0.0554 | 0.0199 | 0.0169 | 0.0170 |
| 900 | 0.0787 | 0.0295 | 0.0252 | 0.0254 |

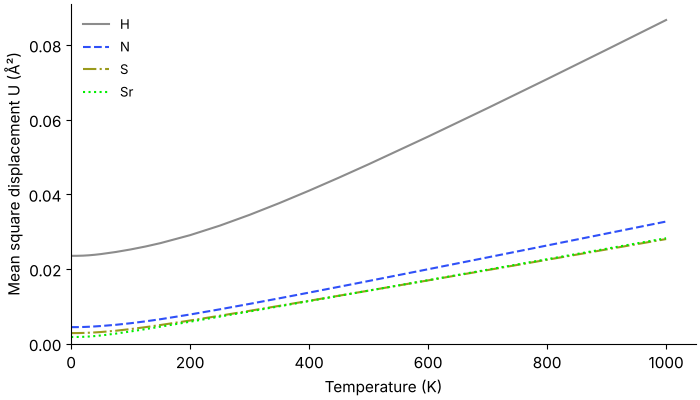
The harmonic mean square displacement along one direction in S8, averaged over directions and over each element's atoms. What remains at 0 K is zero-point motion.

#### The strongest X-ray line, worked through

For 0 1 4, d = 2.8552 Å, so 2θ = 31.30° and sin θ/λ = 0.1751 per Å. Each element's sum is over its atoms in the calculated cell of 20, and holds their phases and thermal factors.

| Element | f (electrons) | Sum, real part | Imaginary part |
| --- | --- | --- | --- |
| H | 0.64 | −2.320 | −1.251 |
| N | 4.97 | −3.425 | −1.846 |
| S | 11.81 | −3.350 | −1.805 |
| Sr | 31.07 | −6.568 | −3.539 |

Adding f times each sum gives |F| = 297.7 electrons. The line's strength is |F|² times the number of equivalent reflections, 4, times the Lorentz and polarisation factor (1 + cos²2θ)/(sin²θ·cos θ) = 24.7. Neutrons have the same form without the factor 1 + cos²2θ.

#### Lines

From 2θ = 3.1° to 70°, 127 distinct reflections reach 1% of the strongest for X-rays or for neutrons. Reflections that overlap are listed apart.

| h k l | d (Å) | 2θ (°) | Equivalents | X-ray F (electrons) | X-ray strength (strongest = 100) | Neutron F (fm) | Neutron strength (strongest = 100) |
| --- | --- | --- | --- | --- | --- | --- | --- |
| 0 0 2 | 8.0756 | 10.95 | 2 | 6.8 | 0.2 | 17.1 | 14.1 |
| 1 0 0 | 6.0135 | 14.72 | 2 | 23.2 | 1.5 | 14.4 | 5.5 |
| 1 0 −1 | 5.7208 | 15.48 | 2 | 19.8 | 1.0 | 12.7 | 3.9 |
| 1 0 1 | 5.5540 | 15.94 | 2 | 28.7 | 1.9 | 17.4 | 6.9 |
| 1 0 −2 | 4.9311 | 17.97 | 2 | 29.4 | 1.6 | 25.3 | 11.6 |
| 1 0 2 | 4.7219 | 18.78 | 2 | 20.4 | 0.7 | 12.6 | 2.6 |
| 1 0 −3 | 4.1044 | 21.63 | 2 | 30.1 | 1.1 | 12.3 | 1.9 |
| 0 0 4 | 4.0378 | 22.00 | 2 | 25.9 | 0.8 | 12.9 | 2.0 |
| 1 0 3 | 3.9239 | 22.64 | 2 | 28.8 | 0.9 | 12.8 | 1.9 |
| 0 1 2 | 3.6116 | 24.63 | 4 | 47.5 | 4.2 | 0.1 | 0.0 |
| 1 0 −4 | 3.4246 | 26.00 | 2 | 154.3 | 19.9 | 16.8 | 2.5 |
| 1 1 0 | 3.3523 | 26.57 | 4 | 170.4 | 46.5 | 19.8 | 6.6 |
| 1 1 −1 | 3.2990 | 27.01 | 4 | 35.3 | 1.9 | 14.8 | 3.6 |
| 1 0 4 | 3.2842 | 27.13 | 2 | 167.4 | 21.5 | 13.5 | 1.5 |
| 1 1 1 | 3.2660 | 27.28 | 4 | 39.2 | 2.3 | 12.1 | 2.3 |
| 1 1 −2 | 3.1242 | 28.55 | 4 | 46.5 | 3.0 | 9.4 | 1.3 |
| 1 1 2 | 3.0689 | 29.07 | 4 | 34.5 | 1.6 | 22.2 | 7.0 |
| 2 0 0 | 3.0067 | 29.69 | 2 | 254.1 | 40.8 | 85.6 | 50.2 |
| 2 0 −1 | 2.9803 | 29.96 | 2 | 65.8 | 2.7 | 25.0 | 4.2 |
| 2 0 1 | 2.9322 | 30.46 | 2 | 103.3 | 6.4 | 22.8 | 3.4 |
| 1 1 −3 | 2.8785 | 31.04 | 4 | 34.4 | 1.4 | 16.6 | 3.5 |
| 2 0 −2 | 2.8604 | 31.25 | 2 | 58.7 | 2.0 | 9.1 | 0.5 |
| 0 1 4 | 2.8552 | 31.30 | 4 | 297.7 | 100.0 | 89.8 | 100.0 |
| 1 1 3 | 2.8141 | 31.77 | 4 | 24.8 | 0.7 | 12.7 | 1.9 |
| 2 0 2 | 2.7770 | 32.21 | 2 | 53.5 | 1.5 | 27.4 | 4.4 |
| 0 0 6 | 2.6919 | 33.26 | 2 | 104.5 | 5.4 | 12.4 | 0.8 |
| 2 0 −3 | 2.6771 | 33.44 | 2 | 73.0 | 2.6 | 11.4 | 0.7 |
| 1 1 −4 | 2.6118 | 34.31 | 4 | 66.3 | 4.1 | 19.3 | 3.9 |
| 2 0 3 | 2.5760 | 34.80 | 2 | 33.5 | 0.5 | 20.2 | 2.1 |
| 1 0 −6 | 2.4994 | 35.90 | 2 | 56.2 | 1.3 | 7.0 | 0.2 |
| 2 0 −4 | 2.4656 | 36.41 | 2 | 51.1 | 1.1 | 11.8 | 0.7 |
| 1 0 6 | 2.4165 | 37.18 | 2 | 52.1 | 1.1 | 21.0 | 2.0 |
| 2 1 0 | 2.4116 | 37.25 | 4 | 37.9 | 1.1 | 5.9 | 0.3 |
| 2 1 1 | 2.3726 | 37.89 | 4 | 61.5 | 2.8 | 7.2 | 0.4 |
| 2 1 −2 | 2.3341 | 38.54 | 4 | 71.7 | 3.7 | 13.4 | 1.5 |
| 1 1 5 | 2.2973 | 39.18 | 4 | 21.1 | 0.3 | 13.3 | 1.5 |
| 2 1 2 | 2.2881 | 39.35 | 4 | 59.4 | 2.4 | 2.9 | 0.1 |
| 0 1 6 | 2.2398 | 40.23 | 4 | 37.2 | 0.9 | 32.5 | 8.3 |
| 2 1 −3 | 2.2313 | 40.39 | 4 | 80.0 | 4.1 | 12.7 | 1.2 |
| 2 1 3 | 2.1717 | 41.55 | 4 | 48.5 | 1.4 | 17.5 | 2.3 |
| 1 1 −6 | 2.1252 | 42.50 | 4 | 63.3 | 2.3 | 32.8 | 7.6 |
| 2 1 −4 | 2.1043 | 42.95 | 4 | 203.5 | 23.3 | 74.5 | 38.7 |
| 1 1 6 | 2.0736 | 43.61 | 4 | 37.8 | 0.8 | 24.1 | 3.9 |
| 2 0 −6 | 2.0522 | 44.09 | 2 | 103.6 | 2.8 | 4.8 | 0.1 |
| 2 1 4 | 2.0381 | 44.41 | 4 | 217.8 | 24.7 | 88.8 | 51.8 |
| 0 2 0 | 2.0190 | 44.86 | 2 | 269.5 | 18.5 | 88.7 | 25.4 |
| 0 0 8 | 2.0189 | 44.86 | 2 | 223.6 | 12.8 | 87.9 | 25.0 |
| 3 0 0 | 2.0045 | 45.20 | 2 | 42.4 | 0.5 | 26.4 | 2.2 |
| 3 0 −1 | 2.0003 | 45.30 | 2 | 32.7 | 0.3 | 24.4 | 1.9 |
| 3 0 1 | 1.9783 | 45.83 | 2 | 76.7 | 1.4 | 45.6 | 6.5 |
| 2 1 −5 | 1.9670 | 46.11 | 4 | 58.1 | 1.6 | 27.6 | 4.7 |
| 3 0 −2 | 1.9664 | 46.13 | 2 | 59.5 | 0.8 | 48.9 | 7.4 |
| 2 0 6 | 1.9619 | 46.24 | 2 | 77.5 | 1.4 | 1.9 | 0.0 |
| 0 2 2 | 1.9587 | 46.32 | 4 | 5.8 | 0.0 | 17.4 | 1.9 |
| 1 0 −8 | 1.9406 | 46.77 | 2 | 88.8 | 1.8 | 24.0 | 1.7 |
| 3 0 2 | 1.9252 | 47.17 | 2 | 30.9 | 0.2 | 19.3 | 1.1 |
| 3 0 −3 | 1.9069 | 47.65 | 2 | 63.4 | 0.9 | 22.1 | 1.4 |
| 2 1 5 | 1.8997 | 47.84 | 4 | 91.0 | 3.6 | 30.7 | 5.5 |
| 1 2 1 | 1.8975 | 47.90 | 4 | 21.9 | 0.2 | 15.7 | 1.4 |
| 1 2 −2 | 1.8684 | 48.69 | 4 | 22.2 | 0.2 | 24.8 | 3.5 |
| 3 0 3 | 1.8513 | 49.17 | 2 | 51.6 | 0.6 | 25.8 | 1.8 |
| 2 1 −6 | 1.8295 | 49.80 | 4 | 49.7 | 1.0 | 14.7 | 1.2 |
| 0 1 8 | 1.8058 | 50.50 | 4 | 38.1 | 0.6 | 15.9 | 1.3 |
| 3 1 0 | 1.7954 | 50.81 | 4 | 84.7 | 2.8 | 19.2 | 1.9 |
| 3 1 −1 | 1.7924 | 50.90 | 4 | 57.5 | 1.3 | 32.4 | 5.5 |
| 3 1 1 | 1.7766 | 51.39 | 4 | 86.9 | 2.8 | 21.4 | 2.4 |
| 2 1 6 | 1.7647 | 51.76 | 4 | 47.1 | 0.8 | 34.6 | 6.1 |
| 3 0 4 | 1.7639 | 51.79 | 2 | 91.7 | 1.5 | 18.0 | 0.8 |
| 1 1 −8 | 1.7491 | 52.26 | 4 | 103.5 | 3.9 | 5.0 | 0.1 |
| 1 2 −4 | 1.7392 | 52.58 | 4 | 129.6 | 6.0 | 14.6 | 1.1 |
| 3 0 −5 | 1.7388 | 52.59 | 2 | 50.1 | 0.4 | 31.1 | 2.4 |
| 3 1 2 | 1.7378 | 52.62 | 4 | 51.4 | 0.9 | 42.2 | 8.8 |
| 3 1 −3 | 1.7243 | 53.07 | 4 | 90.2 | 2.8 | 47.6 | 11.1 |
| 1 2 4 | 1.7200 | 53.21 | 4 | 139.6 | 6.8 | 12.3 | 0.7 |
| 2 0 −8 | 1.7123 | 53.47 | 2 | 154.3 | 4.1 | 62.9 | 9.5 |
| 1 1 8 | 1.7105 | 53.53 | 4 | 121.9 | 5.1 | 5.9 | 0.2 |
| 2 1 −7 | 1.6982 | 53.95 | 4 | 62.4 | 1.3 | 16.1 | 1.2 |
| 3 1 3 | 1.6829 | 54.48 | 4 | 25.4 | 0.2 | 22.1 | 2.3 |
| 2 2 0 | 1.6762 | 54.72 | 4 | 195.2 | 12.4 | 81.9 | 31.1 |
| 2 2 −1 | 1.6715 | 54.88 | 4 | 51.1 | 0.8 | 22.9 | 2.4 |
| 3 0 5 | 1.6697 | 54.95 | 2 | 98.3 | 1.6 | 19.0 | 0.8 |
| 3 1 −4 | 1.6658 | 55.09 | 4 | 49.0 | 0.8 | 33.9 | 5.3 |
| 2 2 1 | 1.6629 | 55.19 | 4 | 80.8 | 2.1 | 22.1 | 2.2 |
| 2 0 8 | 1.6421 | 55.95 | 2 | 179.5 | 5.0 | 85.0 | 16.2 |
| 2 1 7 | 1.6378 | 56.11 | 4 | 43.8 | 0.6 | 27.0 | 3.2 |
| 2 2 2 | 1.6330 | 56.29 | 4 | 43.0 | 0.6 | 25.3 | 2.8 |
| 0 2 6 | 1.6152 | 56.97 | 4 | 84.4 | 2.1 | 9.9 | 0.4 |
| 0 0 10 | 1.6151 | 56.97 | 2 | 41.8 | 0.3 | 38.3 | 3.2 |
| 2 2 −3 | 1.6120 | 57.09 | 4 | 59.1 | 1.0 | 10.4 | 0.5 |
| 3 1 −5 | 1.5970 | 57.68 | 4 | 53.8 | 0.8 | 23.0 | 2.3 |
| 2 2 3 | 1.5891 | 57.99 | 4 | 27.2 | 0.2 | 18.1 | 1.4 |
| 1 0 −10 | 1.5778 | 58.45 | 2 | 92.9 | 1.2 | 45.5 | 4.3 |
| 2 1 −8 | 1.5764 | 58.50 | 4 | 50.3 | 0.7 | 16.2 | 1.1 |
| 3 0 6 | 1.5740 | 58.60 | 2 | 47.2 | 0.3 | 32.0 | 2.1 |
| 2 0 −9 | 1.5726 | 58.66 | 2 | 48.9 | 0.3 | 27.0 | 1.5 |
| 1 2 6 | 1.5494 | 59.63 | 4 | 43.4 | 0.5 | 18.9 | 1.4 |
| 3 0 −7 | 1.5483 | 59.67 | 2 | 92.1 | 1.1 | 43.6 | 3.9 |
| 3 1 5 | 1.5430 | 59.90 | 4 | 45.7 | 0.6 | 34.4 | 4.8 |
| 1 0 10 | 1.5425 | 59.92 | 2 | 71.5 | 0.7 | 41.7 | 3.5 |
| 3 1 −6 | 1.5224 | 60.79 | 4 | 61.5 | 1.0 | 47.0 | 8.7 |
| 2 0 9 | 1.5112 | 61.29 | 2 | 75.2 | 0.7 | 32.5 | 2.1 |
| 4 0 0 | 1.5034 | 61.65 | 2 | 82.8 | 0.9 | 52.2 | 5.3 |
| 4 0 −1 | 1.5032 | 61.65 | 2 | 35.9 | 0.2 | 31.1 | 1.9 |
| 0 1 10 | 1.4996 | 61.82 | 4 | 128.1 | 4.1 | 16.6 | 1.1 |
| 4 0 1 | 1.4907 | 62.23 | 2 | 123.0 | 1.8 | 37.5 | 2.7 |
| 3 1 6 | 1.4665 | 63.37 | 4 | 16.5 | 0.1 | 23.8 | 2.1 |
| 2 1 −9 | 1.4654 | 63.43 | 4 | 61.8 | 0.9 | 18.6 | 1.3 |
| 4 0 −3 | 1.4652 | 63.43 | 2 | 110.8 | 1.4 | 9.6 | 0.2 |
| 3 0 −8 | 1.4557 | 63.90 | 2 | 52.5 | 0.3 | 35.1 | 2.3 |
| 3 1 −7 | 1.4456 | 64.40 | 4 | 27.1 | 0.2 | 17.6 | 1.1 |
| 1 1 10 | 1.4409 | 64.63 | 4 | 43.2 | 0.4 | 17.9 | 1.1 |
| 2 2 −6 | 1.4392 | 64.72 | 4 | 86.5 | 1.7 | 3.8 | 0.1 |
| 0 2 8 | 1.4276 | 65.31 | 4 | 181.9 | 7.2 | 84.3 | 25.2 |
| 3 2 0 | 1.4225 | 65.57 | 4 | 34.7 | 0.3 | 24.5 | 2.1 |
| 3 2 −1 | 1.4210 | 65.65 | 4 | 26.7 | 0.2 | 22.5 | 1.8 |
| 3 2 1 | 1.4130 | 66.07 | 4 | 63.2 | 0.9 | 42.3 | 6.3 |
| 3 2 −2 | 1.4087 | 66.30 | 4 | 48.6 | 0.5 | 45.1 | 7.1 |
| 1 2 −8 | 1.3991 | 66.81 | 4 | 72.9 | 1.1 | 24.4 | 2.0 |
| 4 1 1 | 1.3984 | 66.85 | 4 | 99.3 | 2.1 | 9.9 | 0.3 |
| 2 0 10 | 1.3967 | 66.94 | 2 | 47.1 | 0.2 | 35.2 | 2.1 |
| 3 2 2 | 1.3933 | 67.13 | 4 | 25.8 | 0.1 | 17.4 | 1.0 |
| 3 2 −3 | 1.3863 | 67.51 | 4 | 53.1 | 0.6 | 20.4 | 1.4 |
| 4 1 −3 | 1.3774 | 68.01 | 4 | 96.5 | 1.9 | 27.0 | 2.4 |
| 2 1 −10 | 1.3650 | 68.71 | 4 | 113.6 | 2.5 | 13.5 | 0.6 |
| 3 2 3 | 1.3645 | 68.74 | 4 | 43.1 | 0.4 | 24.5 | 2.0 |
| 4 1 3 | 1.3491 | 69.64 | 4 | 29.6 | 0.2 | 25.2 | 2.1 |
| 4 1 −4 | 1.3481 | 69.69 | 4 | 66.8 | 0.9 | 42.6 | 5.9 |

### Limits

As a test, six supercells were drawn from the harmonic phonons' own distribution of displacements, with zero-point motion. This is the rms force that the harmonic constants miss in them, as a share of the whole, at the first of 100, 300 and 600 K where it passes 40%. A large share need not shift an element's mean frequency much.

| T (K) | All atoms of S8 | H | N | S | Sr |
| --- | --- | --- | --- | --- | --- |
| 100 | 55% | 56% | 56% | 13% | 25% |

Texture, absorption, anomalous scattering and diffuse scattering are left out. In S8 55% of the rms force at 100 K isn't harmonic, so its values at that temperature and above are rough. No separate long-range electric term is added to the phonons, so the splitting of longitudinal from transverse optical modes is missing at Γ and rough near it. Ordinary hydrogen gives neutrons a large incoherent background, and the deuteride's strengths would differ.
